# Simulated properties of SrMnAg2I8, polymorph S55

The nominal charges in SrMnAg2I8 are Sr +2, Mn +4, Ag +1 and I -1. A structure search gave the polymorphs and their orderings their names. “The learned potential” is the interatomic potential of that search. These logs supplement a report on the compound, whose other calculations supply the inputs that aren't derived here.

S55, an ordered state, as relaxed in r²SCAN+rVV10 with no U, in fractional coordinates:
P1; a 4.488, b 10.987, c 17.611, α 95.4, β 90.4, γ 91.0
Sr 0.609 0.753 0.460
Sr 0.608 0.705 0.940
Mn 0.124 0.765 0.695
Mn 0.136 0.719 0.212
Ag 0.639 0.319 0.170
Ag 0.326 0.086 0.106
Ag 0.468 0.096 0.367
Ag 0.066 0.439 0.794
I 0.101 0.494 0.952
I 0.622 0.566 0.144
I 0.527 0.269 0.582
I 0.134 0.840 0.073
I 0.114 0.596 0.342
I 0.114 0.973 0.467
I 0.732 0.311 0.436
I 0.631 0.883 0.267
I 0.102 0.607 0.563
I 0.628 0.901 0.651
I 0.191 0.207 0.725
I 0.142 0.216 0.242
I 0.587 0.583 0.752
I 0.105 0.863 0.849
I 0.791 0.175 0.020
I 0.522 0.189 0.867
Sr has 7 or 8 I at 3.25–3.81 Å; Mn has 5 or 6 I at 2.76–3.14 Å; Ag has 4 I at 2.78–3.05 Å; I–I contacts of 2.82–3.07 Å.
By those neighbours, the Sr polyhedra share faces with one another and form chains; the Mn polyhedra share corners and edges with one another and form chains; the Ag polyhedra share corners and edges with one another and form chains. All the bonds between cations and anions together form isolated groups and a three-dimensional network.

A calculation below may use another cell or other axes, or relax the structure again.

## Thermal expansion and heat capacity of polymorph S55

The phonons here are calculated in the learned interatomic potential that was used for the structure search.

### Polymorph S55

The structure (P1, 24 atoms) was taken from DFT and relaxed again in the learned potential, since phonons need a structure at rest in the forces that are used. Its volume went from 36.013 to 35.513 Å³ per atom, a change of −1.4%, and the furthest that an atom moved within the cell was 0.196 Å. The conventional cell is then a = 4.402, b = 11.048 and c = 17.639 Å, with α = 96.4°, β = 90.2° and γ = 91.3°.

The force constants come from moving each of the 24 atoms of the primitive cell by ±0.02 Å along three axes, in a supercell of 192 atoms whose shortest repeat is 20.3 Å. On a mesh of 20×8×4 wave vectors, which avoids Γ, the frequencies reach 5.70 THz and average 2.43 THz. As interpolated, the lowest is imaginary, at 0.28i THz, and the 0.11% of the modes that are imaginary or under 0.1 THz are left out of every sum.

The softest interpolated modes were calculated again in supercells that hold their wave vectors, which are given in the conventional cell's reciprocal axes.

| q | Atoms in the supercell | Lowest mode as interpolated (THz) | Calculated directly (THz) |
| --- | --- | --- | --- |
| (0, 0, 1/2) | 48 | 0.32i | 0.22 |

The harmonic modes give the following.

| T (K) | Heat capacity at a fixed cell (J/(K mol of atoms)) | Vibrational entropy (J/(K mol of atoms)) |
| --- | --- | --- |
| 50 | 16.12 | 13.64 |
| 100 | 21.80 | 27.01 |
| 150 | 23.41 | 36.21 |
| 200 | 24.04 | 43.04 |
| 250 | 24.35 | 48.44 |
| 300 | 24.52 | 52.90 |
| 350 | 24.62 | 56.69 |
| 400 | 24.69 | 59.98 |
| 450 | 24.74 | 62.89 |
| 500 | 24.77 | 65.50 |
| 600 | 24.82 | 70.02 |
| 700 | 24.84 | 73.85 |
| 800 | 24.86 | 77.17 |
| 900 | 24.87 | 80.10 |
| 1000 | 24.88 | 82.72 |

As a test, six supercells were drawn from the harmonic phonons' own distribution of displacements, with zero-point motion. This is the rms force that the harmonic constants miss in them, as a share of the whole, at the first of 100, 300 and 600 K where it passes 40%. A large share need not shift an element's mean frequency much.

| T (K) | All atoms of S55 | Mn | Sr | Ag | I |
| --- | --- | --- | --- | --- | --- |
| 100 | 28% | 27% | 20% | 44% | 25% |
| 300 | 44% | 36% | 37% | 63% | 40% |

Polymorph S55's thermal expansion couldn't be calculated. To first order, warming to 300 K would strain it by 0.9% in the mean and 4.8% along one direction, and that theory is used only up to 1.7% and 3%. On the 20×8×4 mesh that gives the expansion, which can miss softer modes between its points, its lowest interpolated branch reaches 0.28i THz, and so soft a branch can make the strains from warming far too large. With the force constants interpolated between the supercell's own wave vectors, S55 has imaginary modes down to 0.32i THz, which are left out of any sum that meets them. At q = (0, 0, 1/2) in the conventional cell's reciprocal axes, interpolation gives 0.32i THz, and a supercell that holds that wave vector gives 0.22 THz. So that mode is an artefact of the interpolation. False softness tends to overstate the atoms' thermal motion, and makes other values that hang on the lowest modes less sure. The potential has no spins, so magnetic order, its heat capacity and its coupling to the lattice are left out. In S55 44% of the rms force at 300 K isn't harmonic, so its values at that temperature and above are rough. For Ag in S55 44% of the rms force isn't harmonic at 100 K, so that element's motion is rough from there. No separate long-range electric term is added to the phonons, so the splitting of longitudinal from transverse optical modes is missing at Γ and rough near it. Values above room temperature assume that the phase survives.

## Thermal conductivity of the lattice of polymorph S55

The phonons here are calculated in the learned interatomic potential that was used for the structure search.

Phonons carry heat in two ways. Each mode travels as a particle until it is scattered, which gives κ = Σ c·v·v·τ/V from its heat capacity c, group velocity v and lifetime τ. Where branches lie closer together than their widths, heat also passes between them like a wave. That second part, the coherence, comes from the terms of the Green–Kubo formula that join two different branches at one wave vector, each weighted by a Lorentzian of their difference in frequency with the sum of their widths. It is negligible in simple crystals, but its share grows with temperature, and it can dominate in large or soft cells. Both need the modes' widths, and so the cubic part of the energy.

### Polymorph S55

The structure (24 atoms in the primitive cell) is at rest in the potential, and its harmonic constants come from a supercell of 192 atoms.

#### How anharmonic it is

Six supercells were drawn at each temperature from the harmonic phonons' own distribution of displacements, with zero-point motion and without modes under 0.3 THz. The measure is the rms of the force that the harmonic constants miss, over the rms of the whole force. Perturbation theory is taken here to be rough where that passes 0.4.

| T (K) | All atoms | Mn | Sr | Ag | I |
| --- | --- | --- | --- | --- | --- |
| 100 | 0.281 | 0.272 | 0.204 | 0.439 | 0.248 |
| 300 | 0.435 | 0.358 | 0.366 | 0.629 | 0.397 |
| 600 | 0.708 | 0.817 | 0.488 | 0.818 | 0.651 |

#### Third-order force constants

Each atom of the primitive cell was moved by ±0.03 Å along each axis, together with each atom within 6.66 Å of it, in a supercell of 120 atoms. That took 28,368 supercells. From the force F on a third atom, Φ = −[F(+,+) − F(+,−) − F(−,+) + F(−,−)]/(4h²), where h is the step. The constants were kept for the 13,056 ordered sets of three atoms, the first in the primitive cell, that all lie within that range of one another. They should not depend on the order of the three, and averaging over the orders changed them by 1.61%. They should also sum to zero over any one atom, since moving the whole crystal costs nothing. The cut-off breaks that rule slightly, and restoring it changed them by 1.90%.

#### Widths

A mode decays into two others, or merges with one, at a rate given by the golden rule, and its width is that rate over 2π. The sum runs over a mesh of 210 wave vectors, of which 106 are distinct, with tetrahedra for the conservation of energy. Natural isotopes add a width that doesn't depend on temperature. Widths here are full widths in THz, and a lifetime is τ = 1/(2π × width). These are the optical modes at Γ. The rule fails for a mode that is wider than its frequency, and overstates the isotopes' width in a flat branch. No separate long-range electric term is added to the phonons, so the splitting of longitudinal from transverse optical modes is missing at Γ and rough near it.

| Mode | THz | Width at 100 K | 300 K | 600 K | From isotopes | Lifetime at 300 K (ps) |
| --- | --- | --- | --- | --- | --- | --- |
| 4 | 0.33 | 0.2059 | overdamped | overdamped | 0.0000 | overdamped |
| 5 | 0.48 | 0.0908 | 0.2750 | overdamped | 0.0000 | 0.579 |
| 6 | 0.52 | 0.1002 | 0.3033 | overdamped | 0.0000 | 0.525 |
| 7 | 0.61 | 0.0371 | 0.1141 | 0.2288 | 0.0000 | 1.39 |
| 8 | 0.62 | 0.2224 | overdamped | overdamped | 0.0000 | overdamped |
| 9 | 0.74 | 0.1263 | 0.3814 | overdamped | 0.0000 | 0.417 |
| 10 | 0.79 | 0.0164 | 0.0509 | 0.1022 | 0.0000 | 3.12 |
| 11 | 0.81 | 0.1253 | 0.3815 | 0.7641 | 0.0000 | 0.417 |
| 12 | 0.88 | 0.0719 | 0.2220 | 0.4453 | 0.0001 | 0.717 |
| 13 | 0.93 | 0.0639 | 0.1972 | 0.3956 | 0.0000 | 0.807 |
| 14 | 0.95 | 0.2164 | 0.6530 | overdamped | 0.0000 | 0.244 |
| 15 | 1.03 | 0.0657 | 0.2012 | 0.4033 | 0.0000 | 0.791 |
| 16 | 1.09 | 0.0512 | 0.1578 | 0.3165 | 0.0000 | 1.01 |
| 17 | 1.15 | 0.0632 | 0.1946 | 0.3901 | 0.0000 | 0.818 |
| 18 | 1.17 | 0.0633 | 0.1930 | 0.3865 | 0.0000 | 0.825 |
| 19 | 1.22 | 0.1044 | 0.3204 | 0.6423 | 0.0000 | 0.497 |
| 20 | 1.34 | 0.0888 | 0.2714 | 0.5439 | 0.0000 | 0.586 |
| 21 | 1.39 | 0.0646 | 0.2000 | 0.4013 | 0.0000 | 0.796 |
| 22 | 1.48 | 0.1858 | 0.5645 | 1.1304 | 0.0003 | 0.282 |
| 23 | 1.50 | 0.0638 | 0.1970 | 0.3952 | 0.0000 | 0.808 |
| 24 | 1.60 | 0.1266 | 0.3840 | 0.7689 | 0.0000 | 0.414 |
| 25 | 1.63 | 0.1050 | 0.3208 | 0.6428 | 0.0000 | 0.496 |
| 26 | 1.66 | 0.0722 | 0.2203 | 0.4414 | 0.0000 | 0.722 |
| 27 | 1.73 | 0.0793 | 0.2413 | 0.4834 | 0.0000 | 0.659 |
| 28 | 1.73 | 0.0659 | 0.2019 | 0.4047 | 0.0000 | 0.788 |
| 29 | 1.78 | 0.0649 | 0.2006 | 0.4024 | 0.0000 | 0.793 |
| 30 | 1.83 | 0.0831 | 0.2572 | 0.5160 | 0.0000 | 0.619 |
| 31 | 1.87 | 0.0854 | 0.2617 | 0.5245 | 0.0000 | 0.608 |
| 32 | 1.91 | 0.0540 | 0.1678 | 0.3369 | 0.0000 | 0.948 |
| 33 | 1.95 | 0.0905 | 0.2756 | 0.5520 | 0.0000 | 0.578 |
| 34 | 2.03 | 0.0929 | 0.2825 | 0.5657 | 0.0000 | 0.563 |
| 35 | 2.04 | 0.1012 | 0.3083 | 0.6175 | 0.0000 | 0.516 |
| 36 | 2.11 | 0.0722 | 0.2215 | 0.4439 | 0.0000 | 0.719 |
| 37 | 2.23 | 0.0864 | 0.2616 | 0.5238 | 0.0000 | 0.608 |
| 38 | 2.24 | 0.0777 | 0.2353 | 0.4711 | 0.0000 | 0.676 |
| 39 | 2.30 | 0.1776 | 0.5325 | 1.0649 | 0.0000 | 0.299 |
| 40 | 2.32 | 0.1395 | 0.4180 | 0.8361 | 0.0000 | 0.381 |
| 41 | 2.42 | 0.0981 | 0.2962 | 0.5928 | 0.0000 | 0.537 |
| 42 | 2.48 | 0.0866 | 0.2621 | 0.5248 | 0.0000 | 0.607 |
| 43 | 2.58 | 0.2319 | 0.6992 | 1.3992 | 0.0000 | 0.228 |
| 44 | 2.64 | 0.1255 | 0.3784 | 0.7573 | 0.0000 | 0.421 |
| 45 | 2.74 | 0.0662 | 0.1993 | 0.3988 | 0.0000 | 0.798 |
| 46 | 2.84 | 0.1724 | 0.5190 | 1.0385 | 0.0001 | 0.307 |
| 47 | 2.91 | 0.1009 | 0.3043 | 0.6090 | 0.0000 | 0.523 |
| 48 | 3.02 | 0.1140 | 0.3427 | 0.6856 | 0.0002 | 0.464 |
| 49 | 3.12 | 0.1416 | 0.4277 | 0.8561 | 0.0004 | 0.372 |
| 50 | 3.18 | 0.1599 | 0.4807 | 0.9616 | 0.0002 | 0.331 |
| 51 | 3.21 | 0.1443 | 0.4314 | 0.8625 | 0.0001 | 0.369 |
| 52 | 3.31 | 0.1575 | 0.4730 | 0.9462 | 0.0000 | 0.336 |
| 53 | 3.35 | 0.1610 | 0.4839 | 0.9680 | 0.0001 | 0.329 |
| 54 | 3.42 | 0.0815 | 0.2433 | 0.4864 | 0.0001 | 0.654 |
| 55 | 3.45 | 0.1567 | 0.4658 | 0.9308 | 0.0004 | 0.341 |
| 56 | 3.61 | 0.1193 | 0.3532 | 0.7056 | 0.0006 | 0.450 |
| 57 | 3.64 | 0.1219 | 0.3584 | 0.7154 | 0.0004 | 0.444 |
| 58 | 3.69 | 0.0875 | 0.2556 | 0.5098 | 0.0020 | 0.618 |
| 59 | 3.74 | 0.1572 | 0.4667 | 0.9327 | 0.0002 | 0.341 |
| 60 | 3.76 | 0.1188 | 0.3507 | 0.7004 | 0.0003 | 0.453 |
| 61 | 3.83 | 0.1438 | 0.4250 | 0.8489 | 0.0002 | 0.374 |
| 62 | 3.88 | 0.1577 | 0.4651 | 0.9288 | 0.0005 | 0.342 |
| 63 | 4.04 | 0.1135 | 0.3272 | 0.6519 | 0.0007 | 0.485 |
| 64 | 4.08 | 0.0947 | 0.2732 | 0.5443 | 0.0027 | 0.577 |
| 65 | 4.23 | 0.0953 | 0.2741 | 0.5460 | 0.0002 | 0.580 |
| 66 | 4.29 | 0.1473 | 0.4256 | 0.8481 | 0.0003 | 0.374 |
| 67 | 4.32 | 0.1662 | 0.4736 | 0.9424 | 0.0019 | 0.335 |
| 68 | 4.51 | 0.1383 | 0.3936 | 0.7830 | 0.0001 | 0.404 |
| 69 | 4.72 | 0.0912 | 0.2571 | 0.5111 | 0.0000 | 0.619 |
| 70 | 5.17 | 0.0712 | 0.2012 | 0.4001 | 0.0000 | 0.791 |
| 71 | 5.23 | 0.0327 | 0.0912 | 0.1811 | 0.0000 | 1.74 |
| 72 | 5.72 | 0.0681 | 0.1885 | 0.3738 | 0.0000 | 0.844 |

Over the whole mesh at 300 K, with the branches numbered by frequency and the means weighted by heat capacity:

| Branch | Mean THz | Heat capacity (kJ/(m³ K)) | Mean speed (km/s) | Mean width (THz) | Particle conductivity (mW/(m K)) |
| --- | --- | --- | --- | --- | --- |
| 1 | 0.32 | 15.2 | 0.533 | overdamped | 1.8 |
| 2 | 0.48 | 16.1 | 0.538 | 0.2988 | 2.6 |
| 3 | 0.60 | 16.1 | 0.470 | 0.2632 | 1.3 |
| 4 | 0.66 | 16.2 | 0.444 | 0.2095 | 1.8 |
| 5 | 0.72 | 16.2 | 0.441 | 0.2034 | 1.5 |
| 6 | 0.78 | 16.2 | 0.403 | 0.1945 | 1.1 |
| 7 | 0.82 | 16.2 | 0.385 | 0.2109 | 0.9 |
| 8 | 0.86 | 16.2 | 0.375 | 0.2024 | 1.0 |
| 9 | 0.91 | 16.2 | 0.347 | 0.1913 | 0.8 |
| 10 | 0.95 | 16.2 | 0.313 | 0.1886 | 0.6 |
| 11 | 0.99 | 16.2 | 0.324 | 0.1721 | 0.7 |
| 12 | 1.03 | 16.2 | 0.298 | 0.1998 | 0.6 |
| 13 | 1.07 | 16.2 | 0.288 | 0.2084 | 0.5 |
| 14 | 1.11 | 16.2 | 0.290 | 0.2493 | 0.4 |
| 15 | 1.16 | 16.2 | 0.313 | 0.2175 | 0.5 |
| 16 | 1.21 | 16.1 | 0.296 | 0.2237 | 0.5 |
| 17 | 1.28 | 16.1 | 0.305 | 0.2236 | 0.6 |
| 18 | 1.33 | 16.1 | 0.302 | 0.2428 | 0.5 |
| 19 | 1.37 | 16.1 | 0.289 | 0.3150 | 0.5 |
| 20 | 1.43 | 16.1 | 0.265 | 0.3212 | 0.4 |
| 21 | 1.48 | 16.1 | 0.298 | 0.2929 | 0.4 |
| 22 | 1.56 | 16.1 | 0.287 | 0.3113 | 0.4 |
| 23 | 1.60 | 16.1 | 0.262 | 0.2993 | 0.3 |
| 24 | 1.65 | 16.1 | 0.261 | 0.2772 | 0.3 |
| 25 | 1.69 | 16.1 | 0.255 | 0.3341 | 0.2 |
| 26 | 1.74 | 16.1 | 0.193 | 0.3330 | 0.1 |
| 27 | 1.78 | 16.1 | 0.177 | 0.3201 | 0.1 |
| 28 | 1.81 | 16.1 | 0.215 | 0.2797 | 0.2 |
| 29 | 1.86 | 16.1 | 0.190 | 0.3041 | 0.1 |
| 30 | 1.91 | 16.1 | 0.214 | 0.2872 | 0.2 |
| 31 | 1.95 | 16.1 | 0.214 | 0.2502 | 0.2 |
| 32 | 2.00 | 16.1 | 0.208 | 0.2410 | 0.2 |
| 33 | 2.05 | 16.1 | 0.218 | 0.2487 | 0.2 |
| 34 | 2.09 | 16.0 | 0.223 | 0.2578 | 0.3 |
| 35 | 2.14 | 16.0 | 0.182 | 0.2458 | 0.2 |
| 36 | 2.20 | 16.0 | 0.184 | 0.3295 | 0.1 |
| 37 | 2.25 | 16.0 | 0.174 | 0.2824 | 0.1 |
| 38 | 2.31 | 16.0 | 0.183 | 0.2546 | 0.1 |
| 39 | 2.36 | 16.0 | 0.192 | 0.2979 | 0.1 |
| 40 | 2.41 | 16.0 | 0.216 | 0.2555 | 0.2 |
| 41 | 2.47 | 16.0 | 0.176 | 0.2483 | 0.1 |
| 42 | 2.53 | 16.0 | 0.195 | 0.2644 | 0.2 |
| 43 | 2.62 | 16.0 | 0.268 | 0.4590 | 0.2 |
| 44 | 2.69 | 16.0 | 0.181 | 0.3864 | 0.1 |
| 45 | 2.75 | 15.9 | 0.151 | 0.3485 | 0.1 |
| 46 | 2.83 | 15.9 | 0.236 | 0.3771 | 0.2 |
| 47 | 2.93 | 15.9 | 0.253 | 0.3656 | 0.2 |
| 48 | 3.00 | 15.9 | 0.142 | 0.4011 | 0.1 |
| 49 | 3.06 | 15.9 | 0.191 | 0.3852 | 0.1 |
| 50 | 3.14 | 15.9 | 0.241 | 0.3833 | 0.2 |
| 51 | 3.20 | 15.8 | 0.200 | 0.4720 | 0.1 |
| 52 | 3.29 | 15.8 | 0.174 | 0.3819 | 0.1 |
| 53 | 3.36 | 15.8 | 0.194 | 0.4880 | 0.1 |
| 54 | 3.43 | 15.8 | 0.258 | 0.3895 | 0.2 |
| 55 | 3.50 | 15.8 | 0.267 | 0.4614 | 0.2 |
| 56 | 3.57 | 15.8 | 0.159 | 0.3497 | 0.1 |
| 57 | 3.63 | 15.8 | 0.171 | 0.3683 | 0.1 |
| 58 | 3.69 | 15.7 | 0.152 | 0.4030 | 0.1 |
| 59 | 3.75 | 15.7 | 0.316 | 0.3134 | 0.4 |
| 60 | 3.79 | 15.7 | 0.317 | 0.3034 | 0.4 |
| 61 | 3.89 | 15.7 | 0.283 | 0.4130 | 0.2 |
| 62 | 3.96 | 15.7 | 0.219 | 0.4482 | 0.2 |
| 63 | 4.05 | 15.6 | 0.122 | 0.3612 | 0.0 |
| 64 | 4.13 | 15.6 | 0.239 | 0.3131 | 0.2 |
| 65 | 4.22 | 15.6 | 0.215 | 0.3879 | 0.1 |
| 66 | 4.27 | 15.6 | 0.176 | 0.4451 | 0.1 |
| 67 | 4.35 | 15.6 | 0.234 | 0.4072 | 0.2 |
| 68 | 4.48 | 15.5 | 0.340 | 0.3835 | 0.3 |
| 69 | 4.69 | 15.5 | 0.352 | 0.2910 | 0.5 |
| 70 | 5.13 | 15.3 | 0.290 | 0.1794 | 0.5 |
| 71 | 5.22 | 15.3 | 0.317 | 0.1335 | 0.7 |
| 72 | 5.54 | 15.2 | 0.407 | 0.1733 | 0.9 |

The heat capacity comes to 1.15 MJ/(m³ K), and the last column to 0.0297 W/(m K). The mean mode moves at 0.26 km/s. Weighted by the particle conductivity, the median speed is 0.52 km/s, the median lifetime 0.84 ps and the median mean free path 0.42 nm.

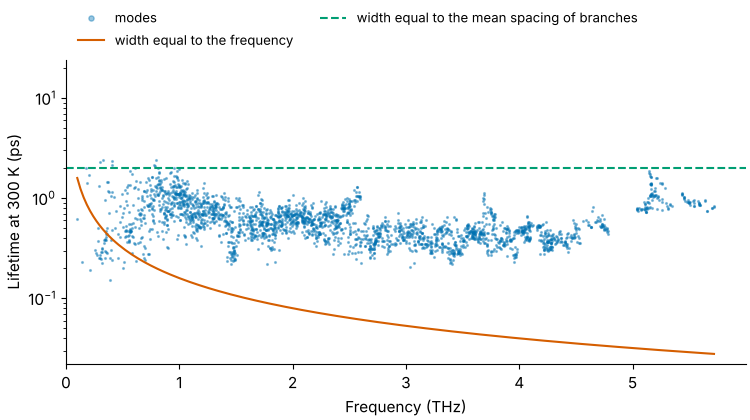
The lifetimes at 300 K of 2,500 modes of S55, picked at random from the mesh's distinct wave vectors. Modes below the dashed line overlap their neighbours, as do some above it where branches crowd. Below the solid line a mode would hardly oscillate, and 37 of those drawn lie there.

#### The conductivity

Conductivities are in W/(m K). x, y and z are the Cartesian axes in which the conventional cell's unit vectors are a = (1.000, 0.000, 0.000), b = (−0.023, 1.000, 0.000), c = (−0.003, −0.112, 0.994).

| T (K) | xx | yy | zz | yz | xz | xy | Mean as particles | Mean between branches | Mean in total | Width ÷ frequency, capped at 100%, mean by heat capacity |
| --- | --- | --- | --- | --- | --- | --- | --- | --- | --- | --- |
| 50 | 0.363 | 0.128 | 0.192 | −0.004 | −0.009 | 0.006 | 0.148 | 0.080 | 0.228 | 3.4% |
| 100 | 0.290 | 0.129 | 0.213 | −0.010 | −0.003 | 0.001 | 0.083 | 0.127 | 0.210 | 6.2% |
| 150 | 0.259 | 0.133 | 0.221 | −0.013 | 0.000 | 0.000 | 0.058 | 0.146 | 0.204 | 9.0% |
| 200 | 0.241 | 0.137 | 0.225 | −0.015 | 0.001 | −0.001 | 0.044 | 0.157 | 0.201 | 11.7% |
| 300 | 0.221 | 0.143 | 0.230 | −0.017 | 0.003 | −0.002 | 0.030 | 0.168 | 0.198 | 16.9% |
| 400 | 0.210 | 0.148 | 0.233 | −0.018 | 0.004 | −0.002 | 0.022 | 0.174 | 0.197 | 22.0% |
| 500 | 0.202 | 0.151 | 0.234 | −0.019 | 0.004 | −0.002 | 0.018 | 0.178 | 0.196 | 26.8% |
| 600 | 0.197 | 0.153 | 0.236 | −0.019 | 0.005 | −0.002 | 0.015 | 0.180 | 0.195 | 31.4% |
| 750 | 0.190 | 0.156 | 0.236 | −0.020 | 0.005 | −0.001 | 0.012 | 0.182 | 0.194 | 38.3% |
| 900 | 0.185 | 0.156 | 0.236 | −0.020 | 0.005 | −0.001 | 0.010 | 0.182 | 0.192 | 44.8% |

At 300 K the principal values are 0.140, 0.220 and 0.233, and the terms between branches give 85% of the mean. From 300 to 600 K the mean goes as T to the power −0.02, where particles with a classical heat capacity would give −1. The value at 50 K hangs on few modes, and is the least sure.

With the heat capacity C, the mean conductivity gives the diffusivity κ/C, which sets how fast a change of temperature spreads, and the effusivity √(κC), which sets how much heat a surface takes up.

| T (K) | κ (W/(m K)) | C (MJ/(m³ K)) | Diffusivity (mm²/s) | Effusivity (W √s/(m² K)) |
| --- | --- | --- | --- | --- |
| 100 | 0.210 | 1.02 | 0.206 | 460 |
| 300 | 0.198 | 1.15 | 0.173 | 480 |
| 600 | 0.195 | 1.16 | 0.168 | 480 |

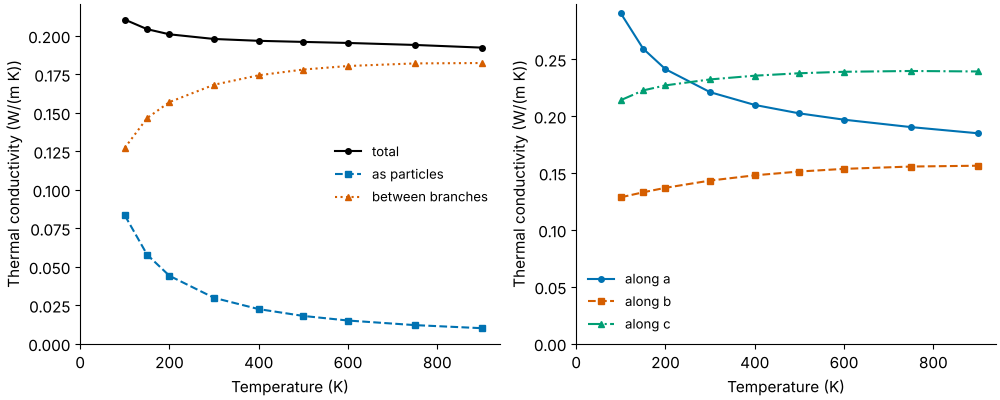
The lattice's thermal conductivity of S55, from the first run (on a mesh, with Lorentzian lines), as the mean over directions with its two parts (left), and in total along the conventional cell's axes (right).

#### Which phonons carry it

| Frequency (THz) | Particle conductivity at 300 K (mW/(m K)) |
| --- | --- |
| 0.00 to 0.29 | 2.3 |
| 0.29 to 0.57 | 4.9 |
| 0.57 to 0.86 | 4.8 |
| 0.86 to 1.14 | 4.0 |
| 1.14 to 1.43 | 2.6 |
| 1.43 to 1.72 | 1.6 |
| 1.72 to 2.00 | 1.2 |
| 2.00 to 2.29 | 0.9 |
| 2.29 to 2.57 | 0.8 |
| 2.57 to 2.86 | 0.5 |
| 2.86 to 3.15 | 0.5 |
| 3.15 to 3.43 | 0.4 |
| 3.43 to 3.72 | 0.6 |
| 3.72 to 4.00 | 1.1 |
| 4.00 to 4.29 | 0.5 |
| 4.29 to 4.57 | 0.5 |
| 4.57 to 4.86 | 0.5 |
| 4.86 to 5.15 | 0.3 |
| 5.15 to 5.43 | 1.0 |
| 5.43 to 5.72 | 0.9 |

| Mean free path up to (nm) | Share of the particle conductivity |
| --- | --- |
| 0.060 | 1.1% |
| 0.12 | 7.6% |
| 0.24 | 26.1% |
| 0.48 | 56.6% |
| 0.96 | 79.4% |
| 1.9 | 90.0% |
| 3.9 | 97.1% |
| 7.7 | 98.0% |

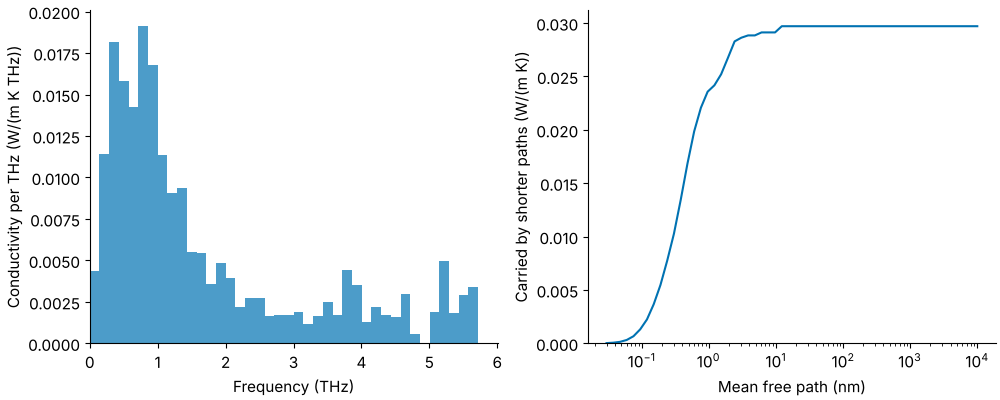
Which phonons of S55 carry the particle part of the conductivity at 300 K, by frequency (left) and accumulated over mean free path (right). Half of it comes from under 1.0 THz, and half from paths shorter than 0.42 nm.

Walls a distance L apart add a rate of about v/L to each mode. This is the mean conductivity with them, taking the terms between branches as unchanged, beside that of an isotopically pure crystal.

| T (K) | Large crystal | L = 10 nm | L = 30 nm | L = 100 nm | L = 1,000 nm | No isotopes |
| --- | --- | --- | --- | --- | --- | --- |
| 100 | 0.210 | 0.196 | 0.204 | 0.208 | 0.210 | 0.210 |
| 300 | 0.198 | 0.196 | 0.197 | 0.198 | 0.198 | 0.198 |
| 600 | 0.195 | 0.195 | 0.195 | 0.195 | 0.195 | 0.195 |

#### Convergence

At 300 K, as means over directions in W/(m K):

| Run | Wave vectors | Range of the constants (Å) | As particles | Between branches | Total |
| --- | --- | --- | --- | --- | --- |
| Main | 210 | 6.66 | 0.030 | 0.168 | 0.198 |
| Coarser mesh | 120 | 6.66 | 0.027 | 0.170 | 0.198 |
| Coarser mesh and shorter range | 120 | 5.46 | 0.027 | 0.170 | 0.197 |

The runs' differences give an error bar on the mean at 300 K. Where the finer mesh gives more, what a mesh misses is taken to go as its spacing.

| Source | Arithmetic | Change (W/(m K)) |
| --- | --- | --- |
| Mesh, carried on to an endless one | (0.198 − 0.198)/(∛(210/120) − 1) | 0.000 |
| Range of the constants | 0.197 − 0.198 | −0.001 |

The root of the sum of their squares is 0.001 W/(m K).

A finite mesh misses the longest sound waves, and relaxation times treat collisions that keep the crystal momentum as if they resisted the flow. Both tend to make the value too low, and leaving out four-phonon scattering and defects makes it too high.

### The polymorph's values

At 300 K the mean is 0.198 ± 0.001 W/(m K). That bar is the mean's alone, and covers the mesh and the range of the third-order constants, but those constants weren't tested against DFT for S55. It doesn't cover the harmonic supercell's size, four-phonon scattering, the shift of frequencies with temperature or defects, which may matter more.

At 300 K S55 conducts 0.221, 0.143 and 0.232 W/(m K) along its conventional axes a, b and c. Half of its particle part comes from mean free paths under 0.42 nm, and grains of 30 nm would bring the mean down to 0.197 W/(m K).

In S55 the modes' widths at 300 K average 17% of their frequencies, counting none as over 100%, and modes wider than their frequency hold 1.5% of the heat capacity. The theory takes the widths to be small, so the value is far rougher than its bar. With the force constants interpolated between the supercell's own wave vectors, S55 has imaginary modes down to 0.32i THz, which are left out of any sum that meets them. At q = (0, 0, 1/2) in the conventional cell's reciprocal axes, interpolation gives 0.32i THz, and a supercell that holds that wave vector gives 0.22 THz. So that mode is an artefact of the interpolation. False softness tends to overstate the atoms' thermal motion, and makes other values that hang on the lowest modes less sure. The potential has no spins, so magnetic order, its heat capacity and its coupling to the lattice are left out. In S55 44% of the rms force at 300 K isn't harmonic, so its values at that temperature and above are rough. For Ag in S55 44% of the rms force isn't harmonic at 100 K, so that element's motion is rough from there. No separate long-range electric term is added to the phonons, so the splitting of longitudinal from transverse optical modes is missing at Γ and rough near it. The values are for a perfect crystal, and assume that the phase survives at each temperature.

The terms between branches here have Lorentzian lines, which overstate the pairs of modes that lie far apart in frequency. A rough test took the modes as damped oscillators instead, with 16 wave vectors, a small supercell and the widths found before. At 300 K it lowers the mean conductivity of S55 by 12%, or 15% in the worst direction. So the values with Lorentzians are probably too high by about that much, which their bars don't cover.

Further known sources of error: the Lorentzian lines, which overstate the terms between branches.

